# Simulated properties of RbCu2BO3, polymorph S3 (part 2 of 2)

The nominal charges in RbCu2BO3 are Rb +1, Cu +1, B +3 and O -2. A structure search gave the polymorphs and their orderings their names. “The learned potential” is the interatomic potential of that search. PET-MAD and PET-OMat are open learned potentials, and are named wherever they're used. These logs supplement a report on the compound, whose other calculations supply the inputs that aren't derived here.

S3, an ordered state, as relaxed in r²SCAN+rVV10 with no U, in fractional coordinates:
C2221; a 7.971, b 11.324, c 9.943, α 90.0, β 90.0, γ 90.0
Rb 8c 0.498 0.304 0.503
Cu 4a 0.329 0.000 0.500
Cu 4a 0.333 0.000 0.000
Cu 8c 0.703 0.122 0.249
B 8c 0.711 0.870 0.256
O 8c 0.246 0.231 0.688
O 8c 0.306 0.973 0.320
O 8c 0.309 0.127 0.891
Rb has 4 O at 2.73–2.85 Å; Cu has 2 O at 1.81–1.83 Å; B has 3 O at 1.36–1.40 Å.
By those neighbours, the Rb polyhedra share edges with one another and form chains; the Cu polyhedra share corners with one another and form isolated groups; no two B share an anion. All the bonds between cations and anions together form a three-dimensional network.

A calculation below may use another cell or other axes, or relax the structure again.

## Optical transitions of the defects in polymorph S3 of RbCu₂BO₃

Light moves an electron faster than the atoms can follow. So a defect absorbs at its level's distance from a band plus the energy by which its new charge then relaxes, and emits at that distance less the relaxation of its old one. Each of those relaxation energies needs one charge calculated with the atoms where the other charge had left them.

The supercell of 84 atoms, the settings of VASP's r²SCAN+rVV10, the formation energy and the crystal's chemical potentials are those of the native point defects. There the perfect cell's energy was −838.3651 eV, and HSE06's band edges gave E_v = 0.355 eV and a gap of 3.01 eV.

In such a cell the atoms screen the old charge q′, and only the electrons screen the new one, q. A unit charge's images cost 0.5368 eV with the electronic permittivity (as DFT gave it for the dielectric response, with principal values of 3.24, 3.38 and 3.88) and 0.3350 eV with the static one, so the relaxed atoms hold a charge p = −q′(1 − 0.3350/0.5368). After Gake, Kumagai, Freysoldt and Oba, the correction is then the old charge's own, less 0.5368(q′ + p)², plus 0.5368(q + p)², less (q + p)C + (q − q′)C′. C is the constant by which the sudden change of potential at the far atoms differs from a point charge's, and C′ is the old charge's such constant, from its table. That point charge is put on the atom with the largest share of the orbital, if that is over a quarter, and otherwise on the defect. A transition's error bar has those two constants' scatter and the two states' change with k. Levels in the gap were taken with common defects first. The list needn't be complete, and some of its defects may be rare.

### The Cu-on-B antisite (−1/−2)

Among the native defects, the two relaxed states gave these values.

| State | E_defect − E_perfect (eV) | Far atoms' constant (V) | E_corr (eV) | E_f against the pure elements, at E_F = 0 (eV) |
|---|---|---|---|---|
| Cu-on-B antisite at −1 | 3.408 | −0.111 | 0.224 | 6.49 |
| Cu-on-B antisite at −2 | 5.208 | −0.142 | 1.055 | 8.77 |

At charge −1, with the atoms of charge −2, VASP ended with these iterations and levels, in eV.

```
       N       E                     dE             d eps       ncg     rms          rms(c)
...
DAV:  16    -0.834615562410E+03   -0.17221E-02   -0.49076E-02  1904   0.163E+00    0.522E-01
DAV:  17    -0.834615996054E+03   -0.43364E-03   -0.25932E-02  1936   0.156E+00    0.406E-01
DAV:  18    -0.834615550279E+03    0.44577E-03   -0.15450E-02  1928   0.108E+00    0.176E-01
DAV:  19    -0.834615843479E+03   -0.29320E-03   -0.42868E-03  1768   0.421E-01    0.115E-01
DAV:  20    -0.834615957799E+03   -0.11432E-03   -0.23753E-03  1672   0.387E-01    0.851E-02
DAV:  21    -0.834616057855E+03   -0.10006E-03   -0.88494E-04  1144   0.233E-01
   1 F= -.83461606E+03 E0= -.83461606E+03  d E =-.334539E-11  mag=     1.0000

  free  energy   TOTEN  =      -834.61605785 eV
  energy  without entropy=     -834.61605785  energy(sigma->0) =     -834.61605785

 spin component 1
 k-point     1 :       0.2300    0.3530    0.2080
  band No.  band energies     occupation
    300       0.4837      1.00000
    301       0.5394      1.00000
    302       0.6357      1.00000
    303       0.7017      1.00000
    304       0.8547      1.00000
    305       0.9531      1.00000
    306       2.9837      0.00000
    307       3.2750      0.00000
    308       3.3985      0.00000
    309       3.4449      0.00000
    310       3.5632      0.00000
    311       3.6165      0.00000
 spin component 2
 k-point     1 :       0.2300    0.3530    0.2080
  band No.  band energies     occupation
    299       0.5015      1.00000
    300       0.5755      1.00000
    301       0.6294      1.00000
    302       0.7383      1.00000
    303       0.8508      1.00000
    304       0.9912      1.00000
    305       1.1933      0.00000
    306       3.0107      0.00000
    307       3.2925      0.00000
    308       3.4058      0.00000
    309       3.4653      0.00000
    310       3.5765      0.00000
```

This single point took 6 min of wall time on 16 CPU cores. Its potentials at the atoms were these, and are compared with those of the old charge's relaxed cell. Its atoms are B 1 to 11, O 12 to 47, Cu 48 to 72 and Rb 73 to 84.

```
       1 -33.4788       2 -33.4878       3 -33.5376       4 -33.5670       5 -33.4030
       6 -33.4485       7 -33.3731       8 -33.3713       9 -33.4417      10 -33.5016
      11 -32.9587      12 -77.9771      13 -78.0048      14 -78.8914      15 -77.9035
      16 -77.8868      17 -78.9111      18 -78.9014      19 -77.8396      20 -78.8493
      21 -77.8570      22 -77.9486      23 -77.9660      24 -77.7894      25 -77.7335
      26 -78.8198      27 -77.7787      28 -77.8136      29 -78.7507      30 -78.9009
      31 -77.7792      32 -78.8139      33 -77.7975      34 -77.8119      35 -77.9345
      36 -77.9072      37 -77.5701      38 -77.7484      39 -77.9283      40 -77.4615
      41 -78.6825      42 -78.8855      43 -78.0563      44 -78.1158      45 -77.9143
      46 -77.1753      47 -77.8310      48 -75.1667      49 -74.7603      50 -75.0373
      51 -74.8526      52 -74.7498      53 -74.8358      54 -74.8383      55 -75.0012
      56 -74.9470      57 -74.8842      58 -75.0741      59 -74.8100      60 -74.8133
      61 -74.8811      62 -74.8555      63 -74.8573      64 -75.2986      65 -74.5934
      66 -74.7946      67 -75.1658      68 -75.1162      69 -75.0502      70 -74.8719
      71 -74.8659      72 -74.4782      73 -16.0285      74 -16.1322      75 -15.9971
      76 -15.8653      77 -15.7043      78 -16.0061      79 -15.8836      80 -15.6121
      81 -16.1826      82 -15.9571      83 -15.8394      84 -16.0456
```

Here p = 0.752, and C = 0.077 V with a scatter of 0.047 V, so the correction is 1.055 − 0.5368 × (−1.248)² + 0.5368 × (−0.248)² − (−0.248)(0.077) − (+1)(−0.142) = +0.414 eV. Charge −1 then relaxes by (−834.6161 + (0.414)) − (−834.9570 + (0.224)) = 0.53 eV.

At charge −2, with the atoms of charge −1, VASP ended with these iterations and levels, in eV.

```
       N       E                     dE             d eps       ncg     rms          rms(c)
...
DAV:   5    -0.832905613977E+03    0.32425E-01   -0.56995E-01   936   0.528E+00    0.725E-01
DAV:   6    -0.832909474292E+03   -0.38603E-02   -0.95977E-02   928   0.239E+00    0.546E-01
DAV:   7    -0.832910301982E+03   -0.82769E-03   -0.37807E-02   864   0.151E+00    0.220E-01
DAV:   8    -0.832910021382E+03    0.28060E-03   -0.74192E-03   768   0.805E-01    0.130E-01
DAV:   9    -0.832910099735E+03   -0.78352E-04   -0.43307E-03   800   0.422E-01    0.751E-02
DAV:  10    -0.832910181137E+03   -0.81402E-04   -0.12191E-03   624   0.296E-01
   1 F= -.83291018E+03 E0= -.83291018E+03  d E =-.191852E-13

  free  energy   TOTEN  =      -832.91018114 eV
  energy  without entropy=     -832.91018114  energy(sigma->0) =     -832.91018114

 k-point     1 :       0.2300    0.3530    0.2080
  band No.  band energies     occupation
    300       0.9675      2.00000
    301       1.0943      2.00000
    302       1.2987      2.00000
    303       1.5347      2.00000
    304       1.8588      2.00000
    305       2.3706      2.00000
    306       3.0005      0.00000
    307       3.2314      0.00000
    308       3.2841      0.00000
    309       3.3885      0.00000
    310       3.5425      0.00000
    311       3.6185      0.00000
```

This single point took 3 min of wall time on 16 CPU cores. Its potentials at the atoms were these, and are compared with those of the old charge's relaxed cell. Its atoms are B 1 to 11, O 12 to 47, Cu 48 to 72 and Rb 73 to 84.

```
       1 -33.6504       2 -33.5889       3 -33.4417       4 -33.4313       5 -33.5386
       6 -33.6588       7 -33.6170       8 -33.5374       9 -33.4495      10 -33.5823
      11 -32.9063      12 -77.8772      13 -77.8552      14 -78.7875      15 -77.7302
      16 -77.9091      17 -78.8566      18 -78.8392      19 -77.9804      20 -78.9333
      21 -77.9409      22 -78.1386      23 -78.1214      24 -78.0195      25 -77.8530
      26 -79.0061      27 -77.9766      28 -77.9749      29 -79.0279      30 -79.0947
      31 -77.9921      32 -78.9858      33 -78.0192      34 -77.8017      35 -78.0671
      36 -78.0827      37 -77.6322      38 -77.6011      39 -78.0337      40 -77.3318
      41 -78.5295      42 -78.9151      43 -76.8478      44 -77.6400      45 -77.7916
      46 -76.3970      47 -77.8937      48 -75.0562      49 -74.8486      50 -75.2259
      51 -74.9224      52 -74.7522      53 -74.8797      54 -74.8066      55 -74.5355
      56 -75.2082      57 -75.0358      58 -75.2487      59 -75.0464      60 -75.0087
      61 -75.1354      62 -75.0765      63 -75.0660      64 -73.4134      65 -73.8606
      66 -74.3859      67 -74.7285      68 -74.4998      69 -74.5153      70 -74.7462
      71 -74.7975      72 -74.1490      73 -15.8701      74 -16.2021      75 -16.0782
      76 -15.8747      77 -15.8598      78 -16.0673      79 -15.8447      80 -15.9053
      81 -16.2653      82 -15.9807      83 -16.0013      84 -15.8563
```

Here p = 0.376, and C = −0.062 V with a scatter of 0.036 V, so the correction is 0.224 − 0.5368 × (−0.624)² + 0.5368 × (−1.624)² − (−1.624)(−0.062) − (−1)(−0.111) = +1.220 eV. Charge −2 then relaxes by (−832.9102 + (1.220)) − (−833.1568 + (1.055)) = 0.41 eV.

The level is the difference of the two formation energies, 8.77 − (6.49) = 2.28 eV above the valence band. Between the two relaxed structures the atoms move by ΔQ = √(Σ m Δr²) = 9.34 amu^½ Å, and the furthest by 0.64 Å. ΔQ counts only the supercell's atoms, so the frequency takes the relaxation energies E′ before any correction, 0.341 eV at charge −1 and 0.247 eV at −2. Taking that one coordinate as harmonic, ħω = ħ√(2E′)/ΔQ is then 5.7 and 4.9 meV. The Huang–Rhys factors, the corrected energies over those, are 92.8 and 84.5. An emission band's width is √(8 ln 2) S_g ħω_g √(coth(ħω_e/2kT)/S_e), where g is the state that it ends in and e the one that it starts from.

| The carrier comes from or goes to the | Zero-phonon line (eV) | Absorption (eV) | Emission (eV) | Width at 300 K (eV) |
|---|---|---|---|---|
| conduction band | 3.01 − 2.28 = 0.73 | 0.73 + 0.53 = 1.26 ± 0.09 | 0.73 − 0.41 = 0.32 ± 0.10 | 0.30 |
| valence band | 2.28 | 2.28 + 0.41 = 2.69 ± 0.10 | 2.28 − 0.53 = 1.75 ± 0.09 | 0.44 |

### The Cu-on-B antisite (0/−1)

Among the native defects, the two relaxed states gave these values.

| State | E_defect − E_perfect (eV) | Far atoms' constant (V) | E_corr (eV) | E_f against the pure elements, at E_F = 0 (eV) |
|---|---|---|---|---|
| Cu-on-B antisite at 0 | 2.441 | 0.000 | 0.000 | 5.65 |
| Cu-on-B antisite at −1 | 3.408 | −0.111 | 0.224 | 6.49 |

At charge 0, with the atoms of charge −1, VASP ended with these iterations and levels, in eV.

```
       N       E                     dE             d eps       ncg     rms          rms(c)
...
DAV:  13    -0.835841072824E+03   -0.94595E-03   -0.23134E-02   912   0.148E+00    0.591E-01
DAV:  14    -0.835841653723E+03   -0.58090E-03   -0.23274E-02   904   0.143E+00    0.356E-01
DAV:  15    -0.835841324586E+03    0.32914E-03   -0.44108E-03   792   0.573E-01    0.245E-01
DAV:  16    -0.835840913735E+03    0.41085E-03   -0.90616E-04   560   0.307E-01    0.165E-01
DAV:  17    -0.835840859846E+03    0.53890E-04   -0.17988E-03   736   0.308E-01    0.105E-01
DAV:  18    -0.835840812167E+03    0.47678E-04   -0.34987E-04   400   0.150E-01
   1 F= -.83584081E+03 E0= -.83584081E+03  d E =-.234528E-06

  free  energy   TOTEN  =      -835.84081217 eV
  energy  without entropy=     -835.84081193  energy(sigma->0) =     -835.84081205

 k-point     1 :       0.2300    0.3530    0.2080
  band No.  band energies     occupation
    299       0.4222      2.00000
    300       0.5162      2.00000
    301       0.6172      2.00000
    302       0.6913      2.00000
    303       0.7638      2.00000
    304       0.8472      2.00000
    305       0.9827      0.00000
    306       2.9729      0.00000
    307       3.2249      0.00000
    308       3.3669      0.00000
    309       3.4119      0.00000
    310       3.5761      0.00000
```

This single point took 7 min of wall time on 16 CPU cores. Its potentials at the atoms were these, and are compared with those of the old charge's relaxed cell. Its atoms are B 1 to 11, O 12 to 47, Cu 48 to 72 and Rb 73 to 84.

```
       1 -33.4009       2 -33.4706       3 -33.5001       4 -33.4682       5 -33.3504
       6 -33.4354       7 -33.3918       8 -33.3217       9 -33.5058      10 -33.5078
      11 -33.0464      12 -77.9351      13 -77.9904      14 -78.8947      15 -77.9040
      16 -77.8574      17 -78.8913      18 -78.9101      19 -77.7748      20 -78.7651
      21 -77.8272      22 -77.8737      23 -77.9498      24 -77.8381      25 -77.7126
      26 -78.7847      27 -77.8191      28 -77.7882      29 -78.7865      30 -78.8560
      31 -77.7632      32 -78.7939      33 -77.7946      34 -77.7396      35 -77.9697
      36 -77.8921      37 -77.6222      38 -77.9067      39 -77.9210      40 -77.5728
      41 -78.7606      42 -78.9095      43 -78.0898      44 -78.5592      45 -78.0423
      46 -77.4459      47 -77.9065      48 -75.1176      49 -74.8229      50 -75.0357
      51 -74.8456      52 -74.7415      53 -74.8728      54 -74.9456      55 -75.0764
      56 -74.9844      57 -74.9480      58 -75.1244      59 -74.8365      60 -74.8499
      61 -74.8932      62 -74.8797      63 -74.8574      64 -75.5864      65 -74.8553
      66 -74.9590      67 -75.3901      68 -75.3652      69 -75.1610      70 -74.8881
      71 -75.0472      72 -74.4771      73 -15.9488      74 -15.9941      75 -15.9539
      76 -15.7223      77 -15.6274      78 -15.8761      79 -15.8829      80 -15.6698
      81 -16.1473      82 -16.0514      83 -15.7743      84 -15.9400
```

Here p = 0.376, and C = 0.171 V with a scatter of 0.071 V, so the correction is 0.224 − 0.5368 × (−0.624)² + 0.5368 × (0.376)² − (0.376)(0.171) − (+1)(−0.111) = +0.138 eV. Charge 0 then relaxes by (−835.8408 + (0.138)) − (−835.9243 + (0.000)) = 0.22 eV.

At charge −1, with the atoms of charge 0, VASP ended with these iterations and levels, in eV.

```
       N       E                     dE             d eps       ncg     rms          rms(c)
...
DAV:  16    -0.834876161185E+03    0.96464E-03   -0.46596E-02  1976   0.146E+00    0.331E-01
DAV:  17    -0.834877327670E+03   -0.11665E-02   -0.32385E-02  1816   0.125E+00    0.214E-01
DAV:  18    -0.834877960608E+03   -0.63294E-03   -0.94194E-03  1672   0.811E-01    0.179E-01
DAV:  19    -0.834877669974E+03    0.29063E-03   -0.33265E-03  1528   0.402E-01    0.852E-02
DAV:  20    -0.834877727629E+03   -0.57655E-04   -0.25898E-03  1680   0.271E-01    0.835E-02
DAV:  21    -0.834877615560E+03    0.11207E-03   -0.54915E-04   968   0.222E-01
   1 F= -.83487762E+03 E0= -.83487762E+03  d E =-.130169E-15  mag=     1.0000

  free  energy   TOTEN  =      -834.87761556 eV
  energy  without entropy=     -834.87761556  energy(sigma->0) =     -834.87761556

 spin component 1
 k-point     1 :       0.2300    0.3530    0.2080
  band No.  band energies     occupation
    300       0.6332      1.00000
    301       0.6936      1.00000
    302       0.7999      1.00000
    303       0.9021      1.00000
    304       1.0813      1.00000
    305       1.3008      1.00000
    306       3.0122      0.00000
    307       3.2652      0.00000
    308       3.3258      0.00000
    309       3.4350      0.00000
    310       3.5649      0.00000
    311       3.6855      0.00000
 spin component 2
 k-point     1 :       0.2300    0.3530    0.2080
  band No.  band energies     occupation
    299       0.6344      1.00000
    300       0.6806      1.00000
    301       0.7435      1.00000
    302       0.8492      1.00000
    303       1.0640      1.00000
    304       1.3428      1.00000
    305       1.8345      0.00000
    306       3.0340      0.00000
    307       3.2801      0.00000
    308       3.3342      0.00000
    309       3.4408      0.00000
    310       3.5739      0.00000
```

This single point took 6 min of wall time on 16 CPU cores. Its potentials at the atoms were these, and are compared with those of the old charge's relaxed cell. Its atoms are B 1 to 11, O 12 to 47, Cu 48 to 72 and Rb 73 to 84.

```
       1 -33.5236       2 -33.5012       3 -33.4463       4 -33.4618       5 -33.4112
       6 -33.5180       7 -33.5020       8 -33.4421       9 -33.4700      10 -33.4903
      11 -32.9321      12 -77.9458      13 -77.9045      14 -78.8572      15 -77.7116
      16 -77.8818      17 -78.8434      18 -78.8246      19 -77.8573      20 -78.8756
      21 -77.8555      22 -77.9882      23 -78.0059      24 -77.8992      25 -77.8079
      26 -78.8863      27 -77.9137      28 -77.8605      29 -78.8901      30 -78.9627
      31 -77.8373      32 -78.8693      33 -77.8804      34 -77.7188      35 -77.9571
      36 -77.9912      37 -77.6413      38 -77.7180      39 -77.9187      40 -77.3316
      41 -78.5657      42 -78.9214      43 -77.5292      44 -78.1801      45 -77.8592
      46 -77.1504      47 -77.8975      48 -75.0744      49 -74.8368      50 -75.1289
      51 -74.8356      52 -74.7733      53 -74.7996      54 -74.7894      55 -74.8399
      56 -75.0724      57 -74.9168      58 -75.1514      59 -74.8975      60 -74.8881
      61 -74.9860      62 -74.9512      63 -74.9311      64 -75.3044      65 -74.2920
      66 -74.4158      67 -75.0302      68 -74.9048      69 -74.7920      70 -74.8678
      71 -74.8240      72 -74.2025      73 -15.9786      74 -16.0721      75 -16.0213
      76 -15.8324      77 -15.7377      78 -15.9630      79 -15.9588      80 -15.7695
      81 -16.1904      82 -16.1317      83 -15.8736      84 -15.9546
```

Here p = 0.000, and C = −0.146 V with a scatter of 0.077 V, so the correction is 0.000 − 0.5368 × (0.000)² + 0.5368 × (−1.000)² − (−1.000)(−0.146) − (−1)(0.000) = +0.391 eV. Charge −1 then relaxes by (−834.8776 + (0.391)) − (−834.9570 + (0.224)) = 0.25 eV.

The level is the difference of the two formation energies, 6.49 − (5.65) = 0.84 eV above the valence band. Between the two relaxed structures the atoms move by ΔQ = √(Σ m Δr²) = 2.64 amu^½ Å, and the furthest by 0.20 Å. ΔQ counts only the supercell's atoms, so the frequency takes the relaxation energies E′ before any correction, 0.083 eV at charge 0 and 0.079 eV at −1. Taking that one coordinate as harmonic, ħω = ħ√(2E′)/ΔQ is then 10.0 and 9.8 meV. The Huang–Rhys factors, the corrected energies over those, are 22.1 and 25.2. An emission band's width is √(8 ln 2) S_g ħω_g √(coth(ħω_e/2kT)/S_e), where g is the state that it ends in and e the one that it starts from.

| The carrier comes from or goes to the | Zero-phonon line (eV) | Absorption (eV) | Emission (eV) | Width at 300 K (eV) |
|---|---|---|---|---|
| conduction band | 3.01 − 0.84 = 2.17 | 2.17 + 0.22 = 2.39 ± 0.08 | 2.17 − 0.25 = 1.93 ± 0.08 | 0.28 |
| valence band | 0.84 | 0.84 + 0.25 = 1.08 ± 0.08 | 0.84 − 0.22 = 0.62 ± 0.08 | 0.24 |

### The O interstitial (0/−1)

Among the native defects, the two relaxed states gave these values.

| State | E_defect − E_perfect (eV) | Far atoms' constant (V) | E_corr (eV) | E_f against the pure elements, at E_F = 0 (eV) |
|---|---|---|---|---|
| O interstitial at 0 | −6.575 | 0.000 | 0.000 | −0.90 |
| O interstitial at −1 | −5.554 | −0.112 | 0.223 | −0.01 |

At charge 0, with the atoms of charge −1, VASP ended with these iterations and levels, in eV.

```
       N       E                     dE             d eps       ncg     rms          rms(c)
...
DAV:  15    -0.844752898821E+03    0.69659E-03   -0.26385E-01  1856   0.411E+00    0.731E-01
DAV:  16    -0.844748537683E+03    0.43611E-02   -0.72754E-02  1896   0.178E+00    0.409E-01
DAV:  17    -0.844750208368E+03   -0.16707E-02   -0.38113E-02  1944   0.153E+00    0.292E-01
DAV:  18    -0.844750880458E+03   -0.67209E-03   -0.13730E-02  1896   0.108E+00    0.149E-01
DAV:  19    -0.844751172864E+03   -0.29241E-03   -0.34980E-03  1552   0.479E-01    0.150E-01
DAV:  20    -0.844751113255E+03    0.59609E-04   -0.16969E-03  1336   0.377E-01
   1 F= -.84475111E+03 E0= -.84475111E+03  d E =-.263971E-07  mag=     2.0000

  free  energy   TOTEN  =      -844.75111326 eV
  energy  without entropy=     -844.75111323  energy(sigma->0) =     -844.75111324

 spin component 1
 k-point     1 :       0.2300    0.3530    0.2080
  band No.  band energies     occupation
    299       0.3255      1.00000
    300       0.4012      1.00000
    301       0.4530      1.00000
    302       0.5093      1.00000
    303       0.6198      1.00000
    304       0.7354      1.00000
    305       2.9285      0.00000
    306       3.1864      0.00000
    307       3.2967      0.00000
    308       3.3509      0.00000
    309       3.4881      0.00000
    310       3.5719      0.00000
 spin component 2
 k-point     1 :       0.2300    0.3530    0.2080
  band No.  band energies     occupation
    297       0.3406      1.00000
    298       0.4225      1.00000
    299       0.5071      1.00000
    300       0.5374      1.00000
    301       0.6180      1.00000
    302       0.6746      1.00000
    303       0.8186      0.00000
    304       1.5459      0.00000
    305       2.9865      0.00000
    306       3.2294      0.00000
    307       3.3267      0.00000
    308       3.3880      0.00000
```

This single point took 6 min of wall time on 16 CPU cores. Its potentials at the atoms were these, and are compared with those of the old charge's relaxed cell. Its atoms are B 1 to 12, O 13 to 49, Cu 50 to 73 and Rb 74 to 85.

```
       1 -33.4113       2 -33.5164       3 -33.4614       4 -33.4684       5 -33.4107
       6 -33.4951       7 -33.5245       8 -33.4910       9 -33.1394      10 -33.5377
      11 -33.5208      12 -32.7904      13 -77.8807      14 -77.7848      15 -78.8888
      16 -77.8423      17 -77.8586      18 -78.9088      19 -78.8764      20 -77.8239
      21 -78.8038      22 -77.9217      23 -77.8191      24 -77.9655      25 -77.9612
      26 -77.9302      27 -78.8718      28 -77.9351      29 -77.8483      30 -78.9286
      31 -78.9220      32 -77.8172      33 -78.8747      34 -77.8994      35 -77.6725
      36 -77.9110      37 -77.9745      38 -77.5413      39 -77.0412      40 -77.9147
      41 -77.4007      42 -78.9099      43 -78.9710      44 -77.5959      45 -78.0006
      46 -77.9313      47 -77.7694      48 -77.9915      49 -78.1553      50 -75.2049
      51 -75.0493      52 -75.1816      53 -74.9729      54 -74.9541      55 -75.0152
      56 -75.0318      57 -75.0081      58 -75.1460      59 -74.9926      60 -75.2137
      61 -74.9610      62 -75.0181      63 -75.0267      64 -75.0214      65 -74.9572
      66 -75.0837      67 -74.8572      68 -74.9495      69 -74.9934      70 -75.0380
      71 -75.0363      72 -74.9674      73 -75.4728      74 -15.7856      75 -15.8128
      76 -15.9902      77 -15.8921      78 -15.8144      79 -15.7530      80 -15.8982
      81 -15.7708      82 -16.1586      83 -15.8642      84 -15.9709      85 -16.0728
```

Here p = 0.376, and C = 0.244 V with a scatter of 0.075 V, so the correction is 0.223 − 0.5368 × (−0.624)² + 0.5368 × (0.376)² − (0.376)(0.244) − (+1)(−0.112) = +0.110 eV. Charge 0 then relaxes by (−844.7511 + (0.110)) − (−844.9404 + (0.000)) = 0.30 eV. At these atoms the hole is spread widely enough to count as a band's, so the defect's own relaxation energy may be larger than this.

At charge −1, with the atoms of charge 0, VASP ended with these iterations and levels, in eV.

```
       N       E                     dE             d eps       ncg     rms          rms(c)
...
DAV:  15    -0.843436381507E+03   -0.31565E-02   -0.26299E-01  1992   0.359E+00    0.662E-01
DAV:  16    -0.843435105202E+03    0.12763E-02   -0.61531E-02  1864   0.186E+00    0.506E-01
DAV:  17    -0.843432592840E+03    0.25124E-02   -0.33109E-02  1808   0.113E+00    0.212E-01
DAV:  18    -0.843433271272E+03   -0.67843E-03   -0.11568E-02  1816   0.682E-01    0.142E-01
DAV:  19    -0.843433446845E+03   -0.17557E-03   -0.22597E-03  1536   0.411E-01    0.897E-02
DAV:  20    -0.843433415728E+03    0.31116E-04   -0.11434E-03  1288   0.243E-01
   1 F= -.84343342E+03 E0= -.84343342E+03  d E =-.556244E-13  mag=     1.0000

  free  energy   TOTEN  =      -843.43341573 eV
  energy  without entropy=     -843.43341573  energy(sigma->0) =     -843.43341573

 spin component 1
 k-point     1 :       0.2300    0.3530    0.2080
  band No.  band energies     occupation
    299       0.7121      1.00000
    300       0.7484      1.00000
    301       0.8200      1.00000
    302       1.1958      1.00000
    303       1.3412      1.00000
    304       1.5745      1.00000
    305       3.0320      0.00000
    306       3.2724      0.00000
    307       3.3361      0.00000
    308       3.4306      0.00000
    309       3.5701      0.00000
    310       3.6573      0.00000
 spin component 2
 k-point     1 :       0.2300    0.3530    0.2080
  band No.  band energies     occupation
    298       0.7524      1.00000
    299       0.7913      1.00000
    300       0.9566      1.00000
    301       0.9886      1.00000
    302       1.4168      1.00000
    303       1.7938      1.00000
    304       2.1271      0.00000
    305       3.0416      0.00000
    306       3.2767      0.00000
    307       3.3395      0.00000
    308       3.4386      0.00000
    309       3.5718      0.00000
```

This single point took 7 min of wall time on 16 CPU cores. Its potentials at the atoms were these, and are compared with those of the old charge's relaxed cell. Its atoms are B 1 to 12, O 13 to 49, Cu 50 to 73 and Rb 74 to 85.

```
       1 -33.5558       2 -33.6057       3 -33.4838       4 -33.3095       5 -33.3320
       6 -33.5981       7 -33.6000       8 -33.5732       9 -33.1971      10 -33.2742
      11 -33.4030      12 -33.0333      13 -77.9070      14 -77.5058      15 -78.8862
      16 -77.8263      17 -77.8712      18 -78.9214      19 -78.9383      20 -77.8951
      21 -78.9431      22 -77.9759      23 -78.0064      24 -78.0907      25 -78.0261
      26 -78.0129      27 -78.9446      28 -77.9759      29 -77.9244      30 -78.9831
      31 -79.0103      32 -77.8099      33 -78.8754      34 -77.9465      35 -77.5780
      36 -78.0316      37 -77.9147      38 -77.7389      39 -77.5580      40 -77.8697
      41 -77.6057      42 -78.5176      43 -78.7992      44 -77.3923      45 -78.4576
      46 -77.4218      47 -77.8828      48 -77.9073      49 -76.7571      50 -75.0815
      51 -74.9369      52 -75.1904      53 -74.9107      54 -74.9439      55 -74.9770
      56 -74.8934      57 -74.9588      58 -75.1469      59 -74.8817      60 -75.0820
      61 -74.8942      62 -74.9170      63 -75.0026      64 -75.0173      65 -74.9466
      66 -74.0271      67 -74.7518      68 -75.0227      69 -74.1283      70 -74.2929
      71 -74.7739      72 -74.8025      73 -74.6438      74 -15.9253      75 -16.0565
      76 -16.0153      77 -15.8051      78 -15.7813      79 -15.9266      80 -16.0135
      81 -15.8407      82 -15.6850      83 -16.0199      84 -16.1122      85 -16.0220
```

Here p = 0.000, and C = −0.056 V with a scatter of 0.028 V, so the correction is 0.000 − 0.5368 × (0.000)² + 0.5368 × (−1.000)² − (−1.000)(−0.056) − (−1)(0.000) = +0.481 eV. Charge −1 then relaxes by (−843.4334 + (0.481)) − (−843.9188 + (0.223)) = 0.74 eV.

The level is the difference of the two formation energies, −0.01 − (−0.90) = 0.89 eV above the valence band. No band shape: the two structures differ by up to 1.0 Å, by a rebuilding or a change of site, so absorption and emission needn't belong to one cycle. A carrier spread out at the other charge's atoms, so the marked energies may be only bounds, with no band shape.

| The carrier comes from or goes to the | Zero-phonon line (eV) | Absorption (eV) | Emission (eV) | Width at 300 K (eV) |
|---|---|---|---|---|
| conduction band | 3.01 − 0.89 = 2.12 | 2.12 + 0.30 = 2.42 ± 0.08 or more | 2.12 − 0.74 = 1.38 ± 0.04 |  |
| valence band | 0.89 | 0.89 + 0.74 = 1.63 ± 0.04 | 0.89 − 0.30 = 0.59 ± 0.08 or less |  |

### The O interstitial (−1/−2)

Among the native defects, the two relaxed states gave these values.

| State | E_defect − E_perfect (eV) | Far atoms' constant (V) | E_corr (eV) | E_f against the pure elements, at E_F = 0 (eV) |
|---|---|---|---|---|
| O interstitial at −1 | −5.554 | −0.112 | 0.223 | −0.01 |
| O interstitial at −2 | −3.896 | −0.141 | 1.059 | 2.13 |

At charge −1, with the atoms of charge −2, VASP ended with these iterations and levels, in eV.

```
       N       E                     dE             d eps       ncg     rms          rms(c)
...
DAV:  17    -0.843606466013E+03    0.15285E-03   -0.43447E-02  2224   0.208E+00    0.334E-01
DAV:  18    -0.843606538322E+03   -0.72309E-04   -0.21147E-02  2072   0.106E+00    0.230E-01
DAV:  19    -0.843606741055E+03   -0.20273E-03   -0.71263E-03  1744   0.635E-01    0.195E-01
DAV:  20    -0.843606181209E+03    0.55985E-03   -0.43323E-03  1880   0.422E-01    0.720E-02
DAV:  21    -0.843606227078E+03   -0.45868E-04   -0.23444E-03  1640   0.280E-01    0.714E-02
DAV:  22    -0.843606171679E+03    0.55399E-04   -0.34280E-04   808   0.197E-01
   1 F= -.84360617E+03 E0= -.84360617E+03  d E =-.262195E-11  mag=     1.0000

  free  energy   TOTEN  =      -843.60617168 eV
  energy  without entropy=     -843.60617168  energy(sigma->0) =     -843.60617168

 spin component 1
 k-point     1 :       0.2300    0.3530    0.2080
  band No.  band energies     occupation
    299       0.3757      1.00000
    300       0.4530      1.00000
    301       0.5009      1.00000
    302       0.5916      1.00000
    303       0.6476      1.00000
    304       0.8464      1.00000
    305       2.8967      0.00000
    306       3.1967      0.00000
    307       3.2544      0.00000
    308       3.4277      0.00000
    309       3.4688      0.00000
    310       3.6258      0.00000
 spin component 2
 k-point     1 :       0.2300    0.3530    0.2080
  band No.  band energies     occupation
    298       0.3490      1.00000
    299       0.4480      1.00000
    300       0.5200      1.00000
    301       0.6075      1.00000
    302       0.6500      1.00000
    303       0.8457      1.00000
    304       1.0380      0.00000
    305       2.9409      0.00000
    306       3.2209      0.00000
    307       3.2699      0.00000
    308       3.4415      0.00000
    309       3.4803      0.00000
```

This single point took 6 min of wall time on 16 CPU cores. Its potentials at the atoms were these, and are compared with those of the old charge's relaxed cell. Its atoms are B 1 to 12, O 13 to 49, Cu 50 to 73 and Rb 74 to 85.

```
       1 -33.3515       2 -33.4709       3 -33.4581       4 -33.5614       5 -33.4958
       6 -33.4256       7 -33.4480       8 -33.4396       9 -33.1909      10 -33.6201
      11 -33.5616      12 -32.6509      13 -77.9064      14 -78.0327      15 -78.8931
      16 -77.8009      17 -77.8721      18 -78.8539      19 -78.8089      20 -77.7223
      21 -78.6995      22 -77.8482      23 -77.7657      24 -77.8877      25 -77.9000
      26 -77.8572      27 -78.7714      28 -77.8311      29 -77.7754      30 -78.8095
      31 -78.8053      32 -77.8305      33 -78.8748      34 -77.8030      35 -77.9009
      36 -77.8409      37 -77.9472      38 -77.4332      39 -76.7792      40 -77.9057
      41 -77.3089      42 -79.0063      43 -79.0096      44 -77.7304      45 -77.9676
      46 -78.0735      47 -77.7377      48 -78.0212      49 -78.4871      50 -75.1062
      51 -74.8750      52 -75.0294      53 -74.7995      54 -74.7839      55 -74.8985
      56 -74.9342      57 -74.8923      58 -74.9510      59 -74.8656      60 -75.1455
      61 -74.7734      62 -74.8725      63 -74.8736      64 -74.8238      65 -74.7920
      66 -75.3193      67 -74.7378      68 -74.8884      69 -75.1927      70 -75.3429
      71 -75.0797      72 -74.9115      73 -75.4743      74 -15.8541      75 -15.8534
      76 -16.1326      77 -15.9499      78 -15.7941      79 -15.7677      80 -15.8794
      81 -15.8297      82 -16.3476      83 -15.8592      84 -15.9739      85 -16.1009
```

Here p = 0.752, and C = 0.075 V with a scatter of 0.069 V, so the correction is 1.059 − 0.5368 × (−1.248)² + 0.5368 × (−0.248)² − (−0.248)(0.075) − (+1)(−0.141) = +0.415 eV. Charge −1 then relaxes by (−843.6062 + (0.415)) − (−843.9188 + (0.223)) = 0.50 eV.

At charge −2, with the atoms of charge −1, VASP ended with these iterations and levels, in eV.

```
       N       E                     dE             d eps       ncg     rms          rms(c)
...
DAV:   5    -0.841920824185E+03   -0.40360E-02   -0.91190E-02   960   0.244E+00    0.532E-01
DAV:   6    -0.841922894897E+03   -0.20707E-02   -0.46755E-02   840   0.194E+00    0.302E-01
DAV:   7    -0.841922332588E+03    0.56231E-03   -0.15031E-02   912   0.114E+00    0.169E-01
DAV:   8    -0.841922316764E+03    0.15824E-04   -0.68642E-03   840   0.569E-01    0.812E-02
DAV:   9    -0.841922522080E+03   -0.20532E-03   -0.21874E-03   728   0.379E-01    0.468E-02
DAV:  10    -0.841922507525E+03    0.14555E-04   -0.38660E-04   392   0.158E-01
   1 F= -.84192251E+03 E0= -.84192251E+03  d E =-.165109E-18

  free  energy   TOTEN  =      -841.92250753 eV
  energy  without entropy=     -841.92250753  energy(sigma->0) =     -841.92250753

 k-point     1 :       0.2300    0.3530    0.2080
  band No.  band energies     occupation
    299       0.9665      2.00000
    300       1.0983      2.00000
    301       1.1783      2.00000
    302       1.3902      2.00000
    303       1.6281      2.00000
    304       2.3902      2.00000
    305       2.9328      0.00000
    306       3.1536      0.00000
    307       3.2786      0.00000
    308       3.3389      0.00000
    309       3.4755      0.00000
    310       3.5102      0.00000
```

This single point took 3 min of wall time on 16 CPU cores. Its potentials at the atoms were these, and are compared with those of the old charge's relaxed cell. Its atoms are B 1 to 12, O 13 to 49, Cu 50 to 73 and Rb 74 to 85.

```
       1 -33.5625       2 -33.6765       3 -33.5041       4 -33.3858       5 -33.2442
       6 -33.6691       7 -33.7397       8 -33.6483       9 -32.9658      10 -33.4729
      11 -33.5957      12 -32.3930      13 -77.9104      14 -77.4521      15 -78.9023
      16 -77.8177      17 -77.9093      18 -78.9543      19 -78.9276      20 -77.9345
      21 -78.9132      22 -78.0591      23 -77.9528      24 -78.1384      25 -78.1572
      26 -78.0699      27 -78.9737      28 -78.1184      29 -77.9683      30 -79.0949
      31 -79.0768      32 -77.7797      33 -78.8280      34 -78.0290      35 -77.2545
      36 -78.0425      37 -78.0875      38 -77.3838      39 -76.1965      40 -78.0156
      41 -77.1181      42 -78.7974      43 -78.9263      44 -77.2983      45 -77.6823
      46 -77.6871      47 -77.7503      48 -78.0092      49 -76.9351      50 -75.2006
      51 -75.0678      52 -75.2664      53 -74.9916      54 -74.9802      55 -75.0738
      56 -74.9511      57 -74.9859      58 -75.1991      59 -74.9857      60 -75.1640
      61 -74.9197      62 -74.9280      63 -75.1071      64 -75.1038      65 -74.9697
      66 -74.4507      67 -74.5155      68 -74.7689      69 -74.3190      70 -73.5103
      71 -74.8535      72 -74.9138      73 -73.4713      74 -15.9380      75 -16.0109
      76 -16.0311      77 -15.9879      78 -15.9585      79 -15.8477      80 -16.1276
      81 -15.8125      82 -16.1238      83 -16.0251      84 -16.1244      85 -16.1144
```

Here p = 0.376, and C = −0.050 V with a scatter of 0.053 V, so the correction is 0.223 − 0.5368 × (−0.624)² + 0.5368 × (−1.624)² − (−1.624)(−0.050) − (−1)(−0.112) = +1.237 eV. Charge −2 then relaxes by (−841.9225 + (1.237)) − (−842.2610 + (1.059)) = 0.52 eV.

The level is the difference of the two formation energies, 2.13 − (−0.01) = 2.14 eV above the valence band. Between the two relaxed structures the atoms move by ΔQ = √(Σ m Δr²) = 3.16 amu^½ Å, and the furthest by 0.20 Å. ΔQ counts only the supercell's atoms, so the frequency takes the relaxation energies E′ before any correction, 0.313 eV at charge −1 and 0.339 eV at −2. Taking that one coordinate as harmonic, ħω = ħ√(2E′)/ΔQ is then 16.2 and 16.9 meV. The Huang–Rhys factors, the corrected energies over those, are 31.1 and 30.6. An emission band's width is √(8 ln 2) S_g ħω_g √(coth(ħω_e/2kT)/S_e), where g is the state that it ends in and e the one that it starts from.

| The carrier comes from or goes to the | Zero-phonon line (eV) | Absorption (eV) | Emission (eV) | Width at 300 K (eV) |
|---|---|---|---|---|
| conduction band | 3.01 − 2.14 = 0.87 | 0.87 + 0.50 = 1.37 ± 0.08 | 0.87 − 0.52 = 0.35 ± 0.11 | 0.40 |
| valence band | 2.14 | 2.14 + 0.52 = 2.65 ± 0.11 | 2.14 − 0.50 = 1.63 ± 0.08 | 0.38 |

### The Cu-on-Rb antisite (0/−1)

Among the native defects, the two relaxed states gave these values.

| State | E_defect − E_perfect (eV) | Far atoms' constant (V) | E_corr (eV) | E_f against the pure elements, at E_F = 0 (eV) |
|---|---|---|---|---|
| Cu-on-Rb antisite at 0 | 6.429 | 0.000 | 0.000 | 3.33 |
| Cu-on-Rb antisite at −1 | 8.847 | −0.085 | 0.250 | 5.64 |

At charge 0, with the atoms of charge −1, VASP ended with these iterations and levels, in eV.

```
       N       E                     dE             d eps       ncg     rms          rms(c)
...
DAV:   5    -0.830994854561E+03   -0.99267E-02   -0.31661E-01   984   0.550E+00    0.701E-01
DAV:   6    -0.831000066024E+03   -0.52115E-02   -0.86298E-02   896   0.272E+00    0.402E-01
DAV:   7    -0.831001585356E+03   -0.15193E-02   -0.21669E-02   840   0.158E+00    0.256E-01
DAV:   8    -0.831001544591E+03    0.40765E-04   -0.12782E-02   696   0.125E+00    0.105E-01
DAV:   9    -0.831001605809E+03   -0.61218E-04   -0.29348E-03   592   0.480E-01    0.665E-02
DAV:  10    -0.831001683694E+03   -0.77885E-04   -0.11639E-03   608   0.294E-01
   1 F= -.83100168E+03 E0= -.83100168E+03  d E =-.277731E-25

  free  energy   TOTEN  =      -831.00168369 eV
  energy  without entropy=     -831.00168369  energy(sigma->0) =     -831.00168369

 k-point     1 :       0.2300    0.3530    0.2080
  band No.  band energies     occupation
    297       0.3820      2.00000
    298       0.4832      2.00000
    299       0.5680      2.00000
    300       0.6655      2.00000
    301       0.7599      2.00000
    302       0.9471      2.00000
    303       1.2515      0.00000
    304       3.0868      0.00000
    305       3.1682      0.00000
    306       3.3567      0.00000
    307       3.4391      0.00000
    308       3.5403      0.00000
```

This single point took 3 min of wall time on 16 CPU cores. Its potentials at the atoms were these, and are compared with those of the old charge's relaxed cell. Its atoms are B 1 to 12, O 13 to 48, Cu 49 to 73 and Rb 74 to 84.

```
       1 -33.3215       2 -33.3247       3 -33.3977       4 -33.2435       5 -33.5048
       6 -33.3656       7 -33.2933       8 -33.4300       9 -33.4402      10 -33.6392
      11 -33.7664      12 -33.5872      13 -77.8815      14 -77.5986      15 -78.5935
      16 -77.7712      17 -77.6130      18 -78.6831      19 -78.7015      20 -77.6462
      21 -78.6773      22 -77.6963      23 -77.8274      24 -77.7767      25 -77.7156
      26 -77.8866      27 -78.7955      28 -77.6884      29 -77.7982      30 -78.7389
      31 -78.7298      32 -77.8596      33 -78.9015      34 -77.7281      35 -78.1154
      36 -77.8959      37 -78.5440      38 -77.9966      39 -79.0900      40 -77.9823
      41 -77.9210      42 -79.1674      43 -78.9670      44 -78.0583      45 -78.4090
      46 -78.2709      47 -77.8564      48 -77.9329      49 -74.8046      50 -74.6592
      51 -74.7934      52 -74.6190      53 -74.7356      54 -74.6501      55 -74.6821
      56 -74.7702      57 -74.9318      58 -74.8554      59 -75.1495      60 -74.6759
      61 -74.9027      62 -74.7081      63 -74.7122      64 -74.8455      65 -75.5698
      66 -74.8467      67 -74.9542      68 -75.5622      69 -74.8850      70 -75.0382
      71 -75.0614      72 -75.6223      73 -74.6295      74 -15.9619      75 -15.8676
      76 -15.9295      77 -15.7336      78 -15.7964      79 -15.8458      80 -15.8029
      81 -16.1190      82 -15.8665      83 -15.8856      84 -15.9135
```

Here p = 0.376, and C = 0.049 V with a scatter of 0.039 V, so the correction is 0.250 − 0.5368 × (−0.624)² + 0.5368 × (0.376)² − (0.376)(0.049) − (+1)(−0.085) = +0.183 eV. Charge 0 then relaxes by (−831.0017 + (0.183)) − (−831.9358 + (0.000)) = 1.12 eV.

At charge −1, with the atoms of charge 0, VASP ended with these iterations and levels, in eV.

```
       N       E                     dE             d eps       ncg     rms          rms(c)
...
DAV:  15    -0.828968366565E+03    0.76667E-02   -0.70142E-02  1864   0.156E+00    0.416E-01
DAV:  16    -0.828967957033E+03    0.40953E-03   -0.28048E-02  1792   0.108E+00    0.156E-01
DAV:  17    -0.828968835225E+03   -0.87819E-03   -0.76422E-03  2040   0.688E-01    0.122E-01
DAV:  18    -0.828968840063E+03   -0.48381E-05   -0.18426E-03  1408   0.307E-01    0.871E-02
DAV:  19    -0.828968805503E+03    0.34560E-04   -0.16875E-03  1344   0.238E-01    0.437E-02
DAV:  20    -0.828968766507E+03    0.38996E-04   -0.36483E-04   784   0.141E-01
   1 F= -.82896877E+03 E0= -.82896877E+03  d E =-.529521E-15  mag=     1.0000

  free  energy   TOTEN  =      -828.96876651 eV
  energy  without entropy=     -828.96876651  energy(sigma->0) =     -828.96876651

 spin component 1
 k-point     1 :       0.2300    0.3530    0.2080
  band No.  band energies     occupation
    298       0.6389      1.00000
    299       0.6850      1.00000
    300       0.7389      1.00000
    301       0.9434      1.00000
    302       1.0936      1.00000
    303       2.9621      1.00000
    304       3.1837      0.00000
    305       3.2590      0.00000
    306       3.3115      0.00000
    307       3.5242      0.00000
    308       3.6227      0.00000
    309       3.6697      0.00000
 spin component 2
 k-point     1 :       0.2300    0.3530    0.2080
  band No.  band energies     occupation
    297       0.6119      1.00000
    298       0.6729      1.00000
    299       0.7274      1.00000
    300       0.7796      1.00000
    301       0.9851      1.00000
    302       1.1401      1.00000
    303       3.0280      0.00000
    304       3.2379      0.00000
    305       3.3043      0.00000
    306       3.3706      0.00000
    307       3.5631      0.00000
    308       3.6642      0.00000
```

This single point took 5 min of wall time on 16 CPU cores. Its potentials at the atoms were these, and are compared with those of the old charge's relaxed cell. Its atoms are B 1 to 12, O 13 to 48, Cu 49 to 73 and Rb 74 to 84.

```
       1 -33.4676       2 -33.4442       3 -33.4356       4 -33.2485       5 -33.6467
       6 -33.4419       7 -33.5244       8 -33.5910       9 -33.4035      10 -33.7603
      11 -33.3681      12 -33.3943      13 -77.9235      14 -77.6191      15 -78.6804
      16 -77.7659      17 -77.7159      18 -78.7656      19 -78.8314      20 -77.8108
      21 -78.8465      22 -77.8248      23 -77.9366      24 -77.8963      25 -77.9761
      26 -78.0349      27 -78.9557      28 -77.8805      29 -77.9215      30 -78.8789
      31 -78.7874      32 -78.5006      33 -78.8310      34 -77.7814      35 -77.8458
      36 -77.9213      37 -77.8765      38 -77.8993      39 -78.6718      40 -77.7691
      41 -77.7885      42 -78.7703      43 -78.7636      44 -77.7572      45 -78.7152
      46 -78.3757      47 -77.9010      48 -78.0084      49 -74.8316      50 -74.7620
      51 -74.9870      52 -74.6997      53 -74.8755      54 -74.8416      55 -74.7147
      56 -74.8258      57 -75.0980      58 -74.7984      59 -74.9419      60 -74.6870
      61 -74.7994      62 -74.6671      63 -74.8004      64 -74.8728      65 -74.9536
      66 -74.7106      67 -74.9332      68 -74.7949      69 -74.6254      70 -74.8660
      71 -74.8562      72 -74.6345      73 -73.8088      74 -15.9491      75 -15.9452
      76 -15.8368      77 -16.0702      78 -16.0093      79 -15.9669      80 -15.9805
      81 -16.0785      82 -15.9662      83 -15.9058      84 -15.8558
```

Here p = 0.000, and C = −0.175 V with a scatter of 0.052 V, so the correction is 0.000 − 0.5368 × (0.000)² + 0.5368 × (−1.000)² − (−1.000)(−0.175) − (−1)(0.000) = +0.362 eV. Charge −1 then relaxes by (−828.9688 + (0.362)) − (−829.5179 + (0.250)) = 0.66 eV. At these atoms the electron is spread widely enough to count as a band's, so the defect's own relaxation energy may be larger than this.

The level is the difference of the two formation energies, 5.64 − (3.33) = 2.31 eV above the valence band. A carrier spread out at the other charge's atoms, so the marked energies may be only bounds, with no band shape.

| The carrier comes from or goes to the | Zero-phonon line (eV) | Absorption (eV) | Emission (eV) | Width at 300 K (eV) |
|---|---|---|---|---|
| conduction band | 3.01 − 2.31 = 0.70 | 0.70 + 1.12 = 1.81 ± 0.07 | 0.70 − 0.66 = 0.04 ± 0.06 or less |  |
| valence band | 2.31 | 2.31 + 0.66 = 2.97 ± 0.06 or more | 2.31 − 1.12 = 1.20 ± 0.07 |  |

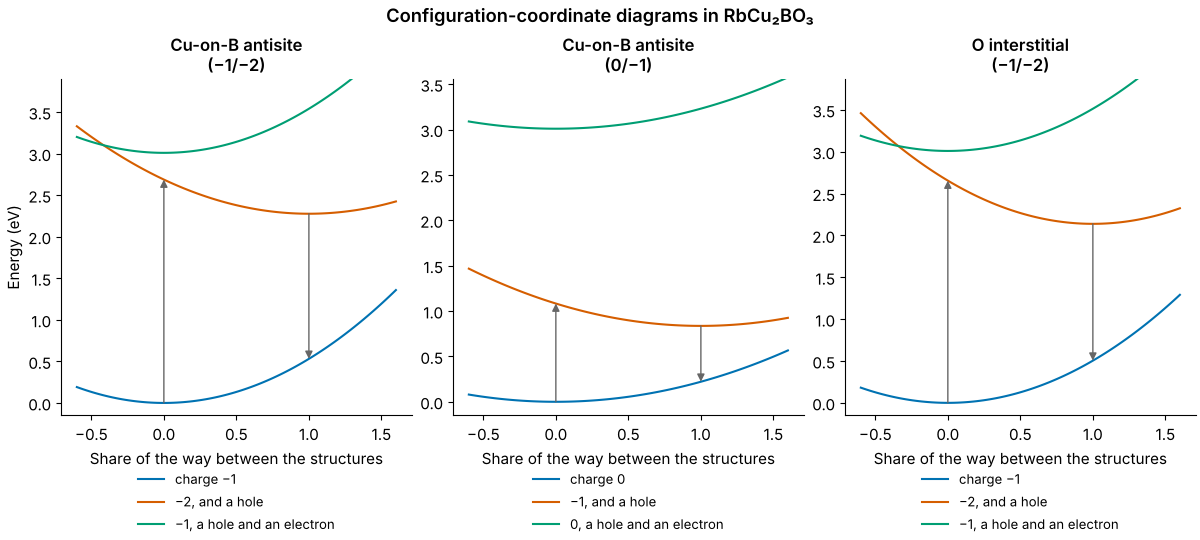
For three transitions that have a band shape, each charge state's energy along the straight line between the two relaxed structures, drawn as a parabola through its two calculated points. The arrow up is absorption of an electron from the valence band into the defect, and any arrow down is emission as a hole is caught. The green curve is the blue one raised by the gap.

### Limits

Only two points fix each parabola, so a large change of structure is described roughly. No transition's strength was calculated, nor the rate at which it would pass without light, so these are where bands would lie and not how bright they would be. An absorption above the gap would be hidden by the crystal's own. The error bars leave out the cell's size and the functional.
